# Simulated properties of KSe5Br3N4O3, polymorph S2

The nominal charges in KSe5Br3N4O3 are K +1, Se +4, Br -1, N -3 and O -2. A structure search gave the polymorphs and their orderings their names. “The learned potential” is the interatomic potential of that search. These logs supplement a report on the compound, whose other calculations supply the inputs that aren't derived here.

S2, an ordered state, as relaxed in r²SCAN+rVV10 with no U, in fractional coordinates:
P1; a 10.006, b 13.647, c 13.976, α 118.5, β 96.7, γ 96.4
K 0.907 0.245 0.308
K 0.723 0.914 0.893
K 0.909 0.246 0.809
K 0.723 0.914 0.393
Se 0.099 0.769 0.400
Se 0.077 0.068 0.129
Se 0.740 0.198 0.513
Se 0.787 0.597 0.770
Se 0.979 0.428 0.662
Se 0.165 0.025 0.366
Se 0.246 0.013 0.211
Se 0.030 0.838 0.787
Se 0.597 0.023 0.173
Se 0.614 0.844 0.627
Se 0.099 0.769 0.901
Se 0.076 0.067 0.628
Se 0.740 0.199 0.012
Se 0.788 0.597 0.270
Se 0.980 0.428 0.162
Se 0.166 0.024 0.866
Se 0.246 0.012 0.710
Se 0.029 0.839 0.287
Se 0.597 0.023 0.673
Se 0.614 0.844 0.127
Br 0.266 0.653 0.816
Br 0.197 0.261 0.181
Br 0.450 0.011 0.517
Br 0.581 0.451 0.679
Br 0.428 0.783 0.694
Br 0.898 0.854 0.556
Br 0.265 0.654 0.316
Br 0.195 0.260 0.681
Br 0.450 0.012 0.017
Br 0.581 0.451 0.180
Br 0.427 0.783 0.193
Br 0.898 0.855 0.056
N 0.450 0.533 0.461
N 0.188 0.311 0.442
N 0.292 0.326 0.488
N 0.556 0.564 0.461
N 0.523 0.292 0.349
N 0.100 0.615 0.516
N 0.066 0.530 0.503
N 0.629 0.301 0.336
N 0.456 0.534 0.963
N 0.191 0.311 0.943
N 0.295 0.323 0.986
N 0.561 0.565 0.961
N 0.523 0.292 0.845
N 0.100 0.615 0.016
N 0.066 0.529 0.003
N 0.630 0.301 0.835
O 0.811 0.144 0.083
O 0.751 0.113 0.382
O 0.742 0.697 0.750
O 0.894 0.315 0.533
O 0.917 0.410 0.256
O 0.882 0.536 0.660
O 0.812 0.144 0.583
O 0.752 0.113 0.881
O 0.742 0.696 0.250
O 0.895 0.315 0.033
O 0.915 0.410 0.756
O 0.882 0.535 0.160
K has 6 or 7 Br/N/O at 2.68–3.61 Å (uncounted ones from 3.52); Se has 0 to 3 Br/O at 1.62–2.88 Å (uncounted ones from 1.98); N–N contacts of 1.10 Å; Se–Se contacts of 2.24–2.39 Å.
By those neighbours, the K polyhedra share corners with one another and form chains; the Se polyhedra share corners with one another and form isolated groups. All the bonds between cations and anions together form isolated groups and sheets.

A calculation below may use another cell or other axes, or relax the structure again.

## Inelastic neutron scattering of polymorph S2

The phonons here are calculated in the learned interatomic potential that was used for the structure search.

A neutron that creates a phonon loses that phonon's energy, so the scattering at each momentum transfer Q maps the spectrum. For one mode of angular frequency ω and eigenvector e, the strength is |Σ b·exp(−Q·U·Q/2)·(Q·e)/√m|²·(n + 1)·ħ/(2ω). Σ runs over the primitive cell's N atoms, b is the natural element's coherent scattering length in pymatgen's table, U the atom's mean square displacement, m its mass and n the mode's occupation. The dynamical matrix is taken at Q with the atoms' positions in its phases, so e already holds the phase factor through which the atoms interfere. S(Q, E) is the sum of the strengths in an energy bin, averaged over the directions of Q, and divided by N and by the bin's width. Modes under 0.1 THz are left out.

### Polymorph S2

The phonons are the learned potential's, from a supercell of 1536 atoms. In each of 40 shells of Q, 0.25 1/Å thick, 100 vectors were drawn at random. The table gives S(Q, E) in thousandths of fm² per meV and atom, averaged over ranges of Q in 1/Å. Empty rows are skipped. Below the optical modes the scattering comes from few of the vectors, and is the least sure. Warming fills the low modes, but its thermal factor also weakens every one-phonon line, so the warm spectrum can lie under the cold one at high energies.

| Energy (meV) | 20 K, Q 0 to 2 | 20 K, Q 2 to 4 | 20 K, Q 4 to 6 | 20 K, Q 6 to 8 | 20 K, Q 8 to 10 | 300 K, Q 2 to 10 |
| --- | --- | --- | --- | --- | --- | --- |
| 0.0 to 2.6 | 79.5 | 436.1 | 900.3 | 1420.9 | 1471.3 | 1006.4 |
| 2.6 to 5.2 | 62.8 | 327.1 | 695.0 | 1053.3 | 1096.2 | 454.7 |
| 5.2 to 7.8 | 48.9 | 240.3 | 508.8 | 767.3 | 810.8 | 225.8 |
| 7.8 to 10.3 | 41.4 | 244.3 | 521.9 | 735.3 | 743.9 | 152.0 |
| 10.3 to 12.9 | 27.3 | 146.2 | 360.6 | 539.3 | 506.3 | 77.7 |
| 12.9 to 15.5 | 14.7 | 101.4 | 242.2 | 330.4 | 346.4 | 50.8 |
| 15.5 to 18.1 | 12.6 | 65.0 | 144.5 | 196.2 | 215.4 | 32.4 |
| 18.1 to 20.7 | 2.9 | 14.6 | 34.2 | 55.7 | 68.0 | 11.7 |
| 20.7 to 23.3 | 0.7 | 4.6 | 11.4 | 17.5 | 22.8 | 3.6 |
| 23.3 to 25.9 | 0.8 | 5.2 | 12.5 | 19.5 | 26.1 | 3.8 |
| 25.9 to 28.5 | 1.2 | 5.3 | 14.0 | 22.0 | 25.7 | 2.4 |
| 28.5 to 31.0 | 1.0 | 5.7 | 15.2 | 24.7 | 32.2 | 4.3 |
| 31.0 to 33.6 | 2.1 | 9.3 | 26.1 | 43.2 | 57.0 | 6.4 |
| 33.6 to 36.2 | 1.2 | 6.1 | 17.0 | 27.4 | 38.4 | 4.7 |
| 36.2 to 38.8 | 0.7 | 4.1 | 11.0 | 17.1 | 21.9 | 2.4 |
| 38.8 to 41.4 | 0.3 | 2.8 | 7.0 | 11.3 | 15.3 | 2.0 |
| 44.0 to 46.6 | 0.4 | 2.9 | 6.5 | 11.1 | 13.8 | 1.7 |
| 49.2 to 51.7 | 0.4 | 2.7 | 6.5 | 10.8 | 14.1 | 2.0 |
| 56.9 to 59.5 | 0.4 | 2.4 | 5.8 | 10.0 | 12.7 | 1.7 |
| 67.3 to 69.9 | 0.4 | 2.0 | 4.9 | 7.4 | 11.0 | 1.0 |
| 72.4 to 75.0 | 0.2 | 1.4 | 3.2 | 5.4 | 6.9 | 0.6 |
| 75.0 to 77.6 | 0.1 | 0.6 | 1.1 | 2.1 | 2.5 | 0.2 |
| 85.4 to 88.0 | 0.3 | 1.5 | 3.3 | 6.2 | 8.1 | 0.9 |
| 88.0 to 90.6 | 0.0 | 0.2 | 0.4 | 0.8 | 1.1 | 0.1 |
| 106.1 to 108.7 | 0.1 | 0.4 | 0.8 | 1.7 | 1.7 | 0.3 |
| 108.7 to 111.3 | 0.1 | 1.1 | 1.9 | 4.1 | 5.3 | 0.7 |
| 111.3 to 113.8 | 0.3 | 1.4 | 2.8 | 5.3 | 7.1 | 1.0 |
| 113.8 to 116.4 | 0.2 | 1.3 | 2.5 | 5.3 | 6.2 | 0.7 |
| 119.0 to 121.6 | 0.2 | 1.4 | 2.4 | 4.6 | 5.3 | 0.5 |
| 292.4 to 295.0 | 0.6 | 8.4 | 12.9 | 9.4 | 15.4 | 0.9 |

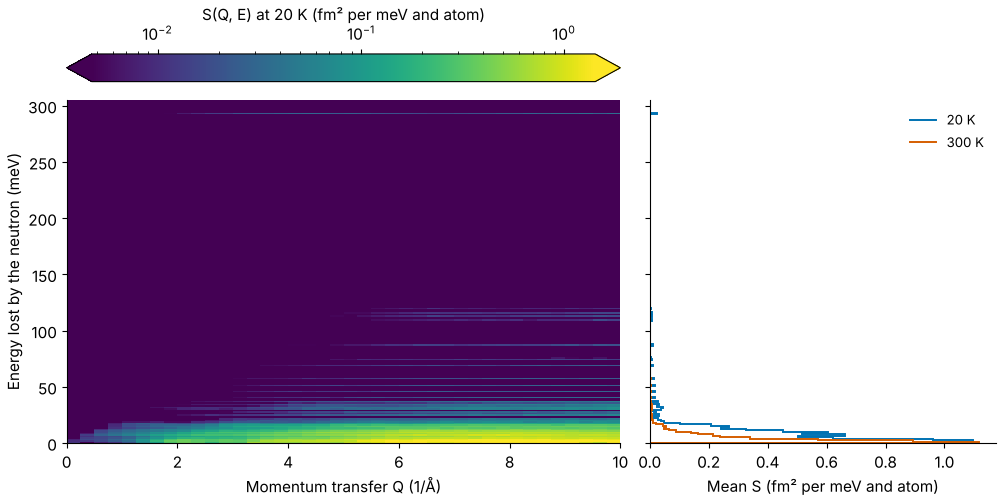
The coherent one-phonon scattering by a powder of S2 at 20 K (left, on a logarithmic scale), and its mean over Q from 2 to 10 1/Å at two temperatures (right). The speckle comes from sampling 100 vectors in each shell of Q.

These are the peaks of the mean spectrum at 20 K. A peak is a bin, 1.29 meV wide, that stands over three combined standard errors above the dip between it and any higher one. The search starts after the first bin that lies wholly above 0.1 THz, and at most the ten highest are listed. The spectrum is highest at 1.9 meV, with S = 1.0976 ±0.0149, but that bin doesn't pass this test, so the table omits it.

| Energy (meV) | THz | S (fm² per meV and atom) | Standard error of S over ten batches of directions |
| --- | --- | --- | --- |
| 7.1 | 1.72 | 0.6614 | ±0.0046 |
| 9.7 | 2.35 | 0.6049 | ±0.0040 |
| 14.9 | 3.60 | 0.2686 | ±0.0023 |
| 25.2 | 6.10 | 0.0317 | ±0.0008 |
| 27.8 | 6.73 | 0.0199 | ±0.0004 |
| 31.7 | 7.66 | 0.0433 | ±0.0004 |
| 34.3 | 8.29 | 0.0323 | ±0.0006 |
| 36.9 | 8.92 | 0.0269 | ±0.0003 |
| 40.8 | 9.85 | 0.0182 | ±0.0004 |
| 293.0 | 70.85 | 0.0230 | ±0.0003 |

### Limits

As a test, six supercells were drawn from the harmonic phonons' own distribution of displacements, with zero-point motion. This is the rms force that the harmonic constants miss in them, as a share of the whole, at the first of 100, 300 and 600 K where it passes 40%. The test's supercell is smaller than the phonons', and has harmonic constants of its own. A large share need not shift an element's mean frequency much.

| T (K) | All atoms of S2 | N | O | K | Se | Br |
| --- | --- | --- | --- | --- | --- | --- |
| 100 | 98% | 101% | 24% | 35% | 23% | 27% |

The bars cover the sampling alone. Incoherent scattering, absorption, scattering by several phonons and the modes' widths are left out, as is which Q and E an instrument can reach. For these phonons DFT's structure of S2 was relaxed afresh in the learned potential, which changed it by 0.8% in volume and up to 0.35 Å in an atom's place. The phonons are those of the result, which can differ from the search's structure too. With the force constants interpolated between the supercell's own wave vectors, S2 has imaginary modes down to 0.21i THz, which are left out of any sum that meets them. At q = (1/2, 1/2, 0) in the conventional cell's reciprocal axes, interpolation gives 0.21i THz, and a supercell that holds that wave vector gives 0.11i THz. So the potential has a weak instability there, and values that hang on the lowest modes are unsure. In S2 98% of the rms force at 100 K isn't harmonic, so its values at that temperature and above are rough. No separate long-range electric term is added to the phonons, so the splitting of longitudinal from transverse optical modes is missing at Γ and rough near it.

## Powder patterns and thermal motion of polymorph S2

DFT here is VASP in r²SCAN+rVV10.

The phonons here are calculated in the learned interatomic potential that was used for the structure search.

A powder pattern is how a laboratory would recognise the phase. The lines' places follow from the cell by Bragg's law, λ = 2d sin θ, and their strengths from the structure factor F = Σ f·exp(−2π² g·U·g)·exp(2πi g·r), summed over the atoms. Here g is the reciprocal vector of length 1/d, r an atom's place, U its tensor of mean square displacements, and f its scattering strength. For X-rays f starts at the atomic number and falls with sin θ/λ, and for neutrons it's a fixed length, which doesn't grow with the atomic number. Both come from standard tables for neutral, natural atoms. The wavelength is set to λ = 1.5406 Å (copper Kα₁) throughout.

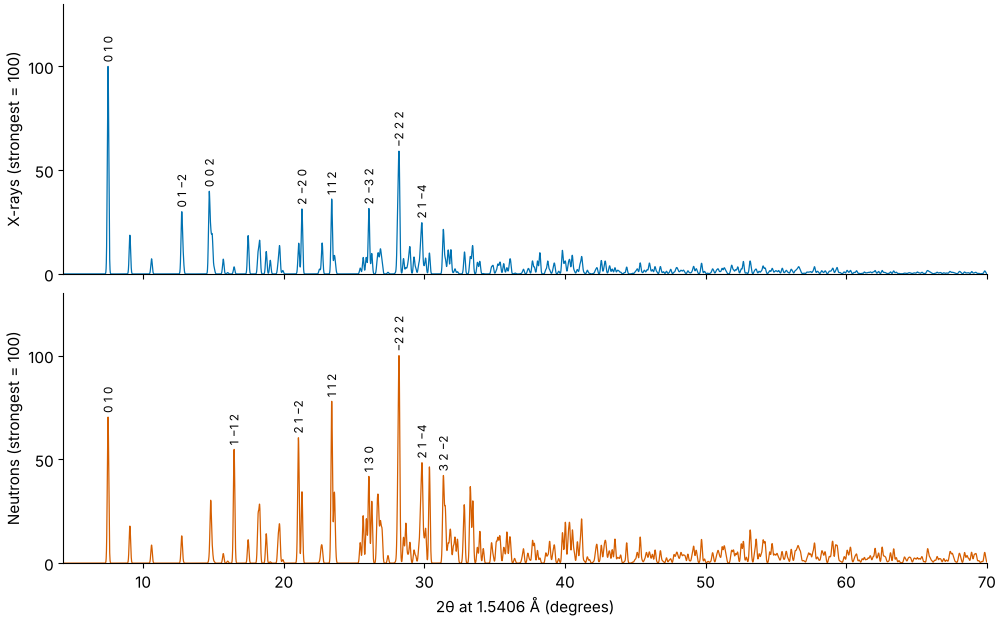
The calculated powder pattern of S2, for X-rays (top) and neutrons (bottom). Lines are given a full width of 0.12°, and some strong peaks are labelled, in the conventional cell of S2, by the reflection that adds the most at their top.

### Polymorph S2

DFT's static cell, in P1, has a = 10.006, b = 13.647 and c = 13.976 Å, with α = 118.5°, β = 96.7° and γ = 96.4°. No thermal expansion could be calculated for it, so that cell is used, and a warm sample's lines would shift.

#### Thermal motion

An atom of mass m has U = Σ E·e·e*/(m·ω²), averaged over the mesh's wave vectors and summed over the branches, where E is a mode's energy with its zero-point part and e the atom's part of its eigenvector. These come from the learned potential's harmonic phonons, on a mesh of 8×6×6. A finite mesh misses a little of the longest waves' motion. At 300 K the distinct sites have the following, in Å², with B = 8π²U for the mean.

| Element and Wyckoff letter | x | y | z | Least U | Middle | Greatest | Mean U | B |
| --- | --- | --- | --- | --- | --- | --- | --- | --- |
| N a | 0.4499 | 0.5329 | 0.4612 | 0.0991 | 0.1516 | 0.5097 | 0.2535 | 20.01 |
| N a | 0.1880 | 0.3108 | 0.4423 | 0.0794 | 0.0989 | 0.1753 | 0.1179 | 9.31 |
| N a | 0.2919 | 0.3259 | 0.4881 | 0.0807 | 0.1133 | 0.6502 | 0.2814 | 22.22 |
| N a | 0.5557 | 0.5641 | 0.4607 | 0.0777 | 0.1960 | 0.4555 | 0.2431 | 19.19 |
| N a | 0.5235 | 0.2921 | 0.3488 | 0.0723 | 0.1382 | 0.4752 | 0.2286 | 18.05 |
| N a | 0.1001 | 0.6150 | 0.5162 | 0.0679 | 0.1046 | 0.1852 | 0.1192 | 9.42 |
| N a | 0.0662 | 0.5295 | 0.5035 | 0.0655 | 0.1393 | 0.1684 | 0.1244 | 9.82 |
| N a | 0.6293 | 0.3011 | 0.3361 | 0.0585 | 0.1468 | 0.2002 | 0.1352 | 10.67 |
| N a | 0.4557 | 0.5338 | 0.9628 | 0.0989 | 0.1514 | 0.5131 | 0.2545 | 20.09 |
| N a | 0.1907 | 0.3110 | 0.9431 | 0.0795 | 0.0994 | 0.1725 | 0.1172 | 9.25 |
| N a | 0.2953 | 0.3231 | 0.9860 | 0.0807 | 0.1138 | 0.6331 | 0.2758 | 21.78 |
| N a | 0.5606 | 0.5652 | 0.9609 | 0.0776 | 0.1963 | 0.4583 | 0.2441 | 19.27 |
| N a | 0.5233 | 0.2915 | 0.8449 | 0.0724 | 0.1375 | 0.4642 | 0.2247 | 17.74 |
| N a | 0.1000 | 0.6145 | 0.0165 | 0.0678 | 0.1046 | 0.1851 | 0.1192 | 9.41 |
| N a | 0.0661 | 0.5287 | 0.0026 | 0.0655 | 0.1388 | 0.1691 | 0.1244 | 9.83 |
| N a | 0.6304 | 0.3011 | 0.8350 | 0.0584 | 0.1448 | 0.2005 | 0.1346 | 10.63 |
| O a | 0.8109 | 0.1439 | 0.0828 | 0.0265 | 0.0405 | 0.0739 | 0.0470 | 3.71 |
| O a | 0.7506 | 0.1131 | 0.3817 | 0.0291 | 0.0419 | 0.0720 | 0.0477 | 3.76 |
| O a | 0.7418 | 0.6969 | 0.7503 | 0.0328 | 0.0731 | 0.1967 | 0.1009 | 7.96 |
| O a | 0.8938 | 0.3154 | 0.5329 | 0.0302 | 0.0378 | 0.0804 | 0.0495 | 3.91 |
| O a | 0.9165 | 0.4098 | 0.2558 | 0.0330 | 0.0474 | 0.0905 | 0.0570 | 4.50 |
| O a | 0.8821 | 0.5360 | 0.6603 | 0.0339 | 0.0524 | 0.1432 | 0.0765 | 6.04 |
| O a | 0.8121 | 0.1437 | 0.5829 | 0.0265 | 0.0404 | 0.0738 | 0.0469 | 3.71 |
| O a | 0.7522 | 0.1130 | 0.8813 | 0.0292 | 0.0418 | 0.0720 | 0.0477 | 3.76 |
| O a | 0.7421 | 0.6965 | 0.2498 | 0.0328 | 0.0729 | 0.1981 | 0.1013 | 7.99 |
| O a | 0.8951 | 0.3152 | 0.0330 | 0.0302 | 0.0380 | 0.0806 | 0.0496 | 3.91 |
| O a | 0.9153 | 0.4098 | 0.7555 | 0.0331 | 0.0472 | 0.0902 | 0.0569 | 4.49 |
| O a | 0.8821 | 0.5353 | 0.1599 | 0.0340 | 0.0524 | 0.1437 | 0.0767 | 6.05 |
| K a | 0.9072 | 0.2448 | 0.3085 | 0.0301 | 0.0607 | 0.0728 | 0.0545 | 4.31 |
| K a | 0.7235 | 0.9144 | 0.8932 | 0.0301 | 0.0458 | 0.1104 | 0.0621 | 4.90 |
| K a | 0.9089 | 0.2456 | 0.8091 | 0.0302 | 0.0606 | 0.0723 | 0.0543 | 4.29 |
| K a | 0.7232 | 0.9140 | 0.3930 | 0.0302 | 0.0457 | 0.1105 | 0.0621 | 4.91 |
| Se a | 0.0989 | 0.7687 | 0.4003 | 0.0334 | 0.0536 | 0.0984 | 0.0618 | 4.88 |
| Se a | 0.0770 | 0.0678 | 0.1285 | 0.0284 | 0.0439 | 0.1005 | 0.0576 | 4.55 |
| Se a | 0.7401 | 0.1985 | 0.5126 | 0.0308 | 0.0365 | 0.0440 | 0.0371 | 2.93 |
| Se a | 0.7872 | 0.5968 | 0.7702 | 0.0322 | 0.0446 | 0.1512 | 0.0760 | 6.00 |
| Se a | 0.9793 | 0.4281 | 0.6619 | 0.0325 | 0.0407 | 0.0871 | 0.0534 | 4.22 |
| Se a | 0.1654 | 0.0249 | 0.3657 | 0.0317 | 0.0601 | 0.0876 | 0.0598 | 4.72 |
| Se a | 0.2463 | 0.0126 | 0.2107 | 0.0307 | 0.0413 | 0.1016 | 0.0579 | 4.57 |
| Se a | 0.0298 | 0.8381 | 0.7869 | 0.0335 | 0.0599 | 0.1192 | 0.0709 | 5.59 |
| Se a | 0.5970 | 0.0230 | 0.1733 | 0.0321 | 0.0383 | 0.0671 | 0.0458 | 3.62 |
| Se a | 0.6140 | 0.8437 | 0.6270 | 0.0376 | 0.0500 | 0.0584 | 0.0487 | 3.84 |
| Se a | 0.0994 | 0.7686 | 0.9007 | 0.0333 | 0.0539 | 0.0974 | 0.0615 | 4.86 |
| Se a | 0.0764 | 0.0671 | 0.6284 | 0.0285 | 0.0440 | 0.0995 | 0.0573 | 4.53 |
| Se a | 0.7404 | 0.1987 | 0.0119 | 0.0308 | 0.0365 | 0.0441 | 0.0371 | 2.93 |
| Se a | 0.7878 | 0.5967 | 0.2701 | 0.0323 | 0.0446 | 0.1523 | 0.0764 | 6.03 |
| Se a | 0.9801 | 0.4281 | 0.1620 | 0.0325 | 0.0406 | 0.0878 | 0.0536 | 4.23 |
| Se a | 0.1658 | 0.0244 | 0.8655 | 0.0318 | 0.0601 | 0.0871 | 0.0597 | 4.71 |
| Se a | 0.2462 | 0.0120 | 0.7104 | 0.0307 | 0.0414 | 0.1012 | 0.0578 | 4.56 |
| Se a | 0.0294 | 0.8387 | 0.2869 | 0.0335 | 0.0598 | 0.1202 | 0.0712 | 5.62 |
| Se a | 0.5975 | 0.0225 | 0.6732 | 0.0321 | 0.0383 | 0.0674 | 0.0459 | 3.63 |
| Se a | 0.6142 | 0.8442 | 0.1269 | 0.0376 | 0.0500 | 0.0584 | 0.0487 | 3.84 |
| Br a | 0.2658 | 0.6535 | 0.8164 | 0.0494 | 0.0779 | 0.1149 | 0.0807 | 6.37 |
| Br a | 0.1965 | 0.2608 | 0.1808 | 0.0504 | 0.0887 | 0.1093 | 0.0828 | 6.54 |
| Br a | 0.4499 | 0.0114 | 0.5165 | 0.0326 | 0.0677 | 0.0975 | 0.0659 | 5.21 |
| Br a | 0.5805 | 0.4510 | 0.6786 | 0.0684 | 0.1081 | 0.1210 | 0.0992 | 7.83 |
| Br a | 0.4276 | 0.7829 | 0.6937 | 0.0378 | 0.0573 | 0.0857 | 0.0603 | 4.76 |
| Br a | 0.8976 | 0.8536 | 0.5556 | 0.0367 | 0.0473 | 0.1233 | 0.0691 | 5.45 |
| Br a | 0.2655 | 0.6540 | 0.3159 | 0.0494 | 0.0785 | 0.1152 | 0.0810 | 6.40 |
| Br a | 0.1952 | 0.2602 | 0.6806 | 0.0506 | 0.0884 | 0.1084 | 0.0824 | 6.51 |
| Br a | 0.4496 | 0.0118 | 0.0166 | 0.0326 | 0.0678 | 0.0973 | 0.0659 | 5.20 |
| Br a | 0.5811 | 0.4507 | 0.1795 | 0.0684 | 0.1082 | 0.1214 | 0.0993 | 7.84 |
| Br a | 0.4275 | 0.7827 | 0.1929 | 0.0377 | 0.0574 | 0.0859 | 0.0603 | 4.76 |
| Br a | 0.8981 | 0.8546 | 0.0560 | 0.0367 | 0.0470 | 0.1240 | 0.0692 | 5.47 |

| T (K) | Mean U of N | Mean U of O | Mean U of K | Mean U of Se | Mean U of Br |
| --- | --- | --- | --- | --- | --- |
| 0 | 0.0161 | 0.0062 | 0.0054 | 0.0032 | 0.0045 |
| 100 | 0.0646 | 0.0226 | 0.0203 | 0.0194 | 0.0259 |
| 200 | 0.1256 | 0.0427 | 0.0391 | 0.0381 | 0.0510 |
| 300 | 0.1873 | 0.0631 | 0.0583 | 0.0569 | 0.0764 |
| 400 | 0.2493 | 0.0837 | 0.0775 | 0.0758 | 0.1017 |
| 600 | 0.3734 | 0.1251 | 0.1161 | 0.1136 | 0.1525 |
| 900 | 0.5598 | 0.1873 | 0.1739 | 0.1703 | 0.2286 |

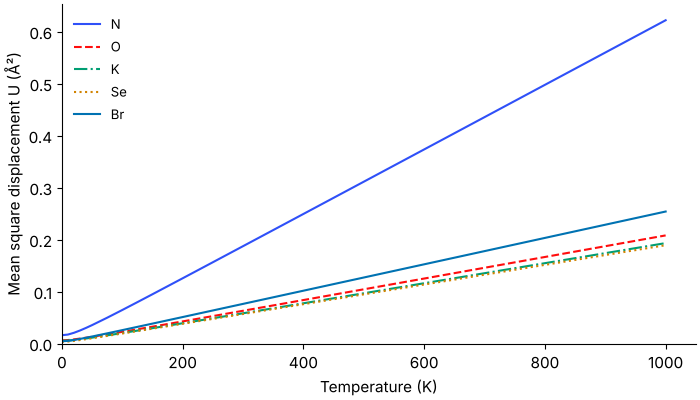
The harmonic mean square displacement along one direction in S2, averaged over directions and over each element's atoms. What remains at 0 K is zero-point motion.

#### The strongest X-ray line, worked through

For 0 1 0, d = 11.7655 Å, so 2θ = 7.51° and sin θ/λ = 0.0425 per Å. Each element's sum is over its atoms in the calculated cell of 64, and holds their phases and thermal factors.

| Element | f (electrons) | Sum, real part | Imaginary part |
| --- | --- | --- | --- |
| N | 6.84 | −9.850 | 4.426 |
| O | 7.85 | −2.324 | 3.429 |
| K | 18.40 | 1.767 | 0.959 |
| Se | 33.47 | 7.270 | −2.116 |
| Br | 34.48 | 0.430 | −2.418 |

Adding f times each sum gives |F| = 219.9 electrons. The line's strength is |F|² times the number of equivalent reflections, 2, times the Lorentz and polarisation factor (1 + cos²2θ)/(sin²θ·cos θ) = 463.6. Neutrons have the same form without the factor 1 + cos²2θ.

#### Lines

From 2θ = 3.1° to 70°, 470 distinct reflections reach 1% of the strongest for X-rays or for neutrons. These are the 150 strongest. Reflections that overlap are listed apart.

| h k l | d (Å) | 2θ (°) | Equivalents | X-ray F (electrons) | X-ray strength (strongest = 100) | Neutron F (fm) | Neutron strength (strongest = 100) |
| --- | --- | --- | --- | --- | --- | --- | --- |
| 0 1 0 | 11.7655 | 7.51 | 2 | 219.9 | 100.0 | 49.6 | 100.0 |
| 1 0 0 | 9.7520 | 9.06 | 2 | 114.7 | 18.6 | 30.1 | 25.3 |
| 1 −1 0 | 8.3374 | 10.60 | 2 | 84.0 | 7.3 | 24.6 | 12.4 |
| 0 1 −2 | 6.9391 | 12.75 | 2 | 201.1 | 28.7 | 36.2 | 18.6 |
| 1 1 0 | 6.8855 | 12.85 | 2 | 105.2 | 7.7 | 6.7 | 0.6 |
| 0 0 2 | 6.0209 | 14.70 | 2 | 265.8 | 37.6 | 14.1 | 2.1 |
| 1 1 −2 | 5.9781 | 14.81 | 2 | 179.9 | 16.9 | 63.1 | 41.9 |
| 0 2 −2 | 5.9341 | 14.92 | 2 | 182.7 | 17.2 | 29.2 | 8.8 |
| 1 0 −2 | 5.6392 | 15.70 | 2 | 123.8 | 7.1 | 26.4 | 6.5 |
| 1 −1 2 | 5.3773 | 16.47 | 2 | 90.0 | 3.4 | 95.5 | 77.9 |
| 1 −2 2 | 5.0727 | 17.47 | 2 | 212.8 | 16.9 | 43.0 | 14.1 |
| 2 0 0 | 4.8760 | 18.18 | 2 | 167.3 | 9.6 | 66.0 | 30.7 |
| 2 −1 0 | 4.8463 | 18.29 | 2 | 211.8 | 15.2 | 72.9 | 37.0 |
| 1 0 2 | 4.7269 | 18.76 | 2 | 182.7 | 10.8 | 55.1 | 20.1 |
| 1 2 0 | 4.6566 | 19.04 | 2 | 144.8 | 6.6 | 11.7 | 0.9 |
| 0 1 2 | 4.5244 | 19.61 | 2 | 125.9 | 4.7 | 50.8 | 15.7 |
| −1 1 2 | 4.5011 | 19.71 | 2 | 211.2 | 13.0 | 63.7 | 24.4 |
| 2 1 0 | 4.2261 | 21.00 | 2 | 54.7 | 0.8 | 35.5 | 6.7 |
| 2 1 −2 | 4.2173 | 21.05 | 2 | 81.1 | 1.7 | 120.5 | 76.8 |
| 2 0 −2 | 4.2131 | 21.07 | 2 | 225.2 | 12.9 | 30.6 | 4.9 |
| 2 −2 0 | 4.1687 | 21.30 | 2 | 335.9 | 28.0 | 84.7 | 37.1 |
| 1 −3 2 | 4.1672 | 21.30 | 2 | 115.8 | 3.3 | 47.8 | 11.8 |
| 0 3 0 | 3.9218 | 22.65 | 2 | 49.4 | 0.5 | 41.8 | 8.0 |
| 1 −3 0 | 3.9082 | 22.73 | 2 | 260.8 | 14.7 | 44.8 | 9.1 |
| 1 1 2 | 3.7967 | 23.41 | 2 | 406.5 | 33.7 | 143.8 | 89.0 |
| 2 −1 2 | 3.7951 | 23.42 | 2 | 109.0 | 2.4 | 71.4 | 21.9 |
| 2 −2 2 | 3.7701 | 23.58 | 2 | 156.7 | 4.9 | 69.7 | 20.6 |
| 2 2 −2 | 3.7645 | 23.61 | 2 | 125.6 | 3.2 | 82.1 | 28.5 |
| −1 2 2 | 3.4982 | 25.44 | 2 | 128.7 | 2.8 | 61.8 | 14.0 |
| 2 0 2 | 3.4720 | 25.64 | 2 | 96.2 | 1.6 | 50.7 | 9.3 |
| 0 2 −4 | 3.4695 | 25.66 | 2 | 196.0 | 6.5 | 80.8 | 23.6 |
| 2 2 0 | 3.4428 | 25.86 | 2 | 178.8 | 5.3 | 58.6 | 12.2 |
| 0 2 2 | 3.4388 | 25.89 | 2 | 134.8 | 3.0 | 73.8 | 19.3 |
| 1 3 0 | 3.4181 | 26.05 | 2 | 303.4 | 15.0 | 101.5 | 36.2 |
| 2 −3 2 | 3.4154 | 26.07 | 2 | 325.0 | 17.2 | 83.3 | 24.3 |
| 2 −3 0 | 3.3912 | 26.26 | 2 | 202.3 | 6.6 | 62.3 | 13.4 |
| 1 2 −4 | 3.3906 | 26.26 | 2 | 130.4 | 2.7 | 64.7 | 14.4 |
| 0 4 −2 | 3.3903 | 26.27 | 2 | 58.9 | 0.6 | 64.9 | 14.5 |
| 0 1 −4 | 3.3429 | 26.64 | 2 | 178.1 | 4.9 | 95.6 | 30.7 |
| 1 1 −4 | 3.3325 | 26.73 | 2 | 233.7 | 8.4 | 102.9 | 35.4 |
| 1 −4 2 | 3.3194 | 26.84 | 2 | 164.0 | 4.1 | 57.7 | 11.0 |
| 0 3 −4 | 3.3130 | 26.89 | 2 | 240.6 | 8.8 | 77.0 | 19.6 |
| 3 −1 0 | 3.3005 | 26.99 | 2 | 192.5 | 5.6 | 80.0 | 21.0 |
| 2 3 −2 | 3.1726 | 28.10 | 2 | 411.0 | 23.4 | 106.3 | 34.3 |
| −2 2 2 | 3.1638 | 28.18 | 2 | 457.0 | 28.8 | 162.2 | 79.4 |
| 1 −2 4 | 3.1593 | 28.22 | 2 | 476.8 | 31.2 | 150.7 | 68.4 |
| 3 0 −2 | 3.1272 | 28.52 | 2 | 234.1 | 7.4 | 77.1 | 17.5 |
| 3 −2 0 | 3.1097 | 28.68 | 2 | 146.4 | 2.8 | 96.2 | 27.0 |
| 3 1 −2 | 3.0787 | 28.98 | 2 | 301.2 | 11.8 | 68.5 | 13.4 |
| 1 0 −4 | 3.0493 | 29.26 | 2 | 251.0 | 8.0 | 55.8 | 8.8 |
| 1 −1 4 | 3.0157 | 29.60 | 2 | 174.0 | 3.8 | 50.1 | 6.9 |
| 2 1 2 | 3.0025 | 29.73 | 2 | 306.4 | 11.5 | 107.9 | 31.7 |
| 2 1 −4 | 2.9930 | 29.83 | 2 | 414.4 | 21.0 | 133.9 | 48.6 |
| 3 1 0 | 2.9891 | 29.87 | 2 | 43.0 | 0.2 | 54.3 | 8.0 |
| 2 2 −4 | 2.9890 | 29.87 | 2 | 125.8 | 1.9 | 66.0 | 11.8 |
| 1 −4 0 | 2.9790 | 29.97 | 2 | 154.0 | 2.9 | 71.0 | 13.5 |
| 0 4 −4 | 2.9670 | 30.09 | 2 | 221.6 | 5.9 | 82.4 | 18.1 |
| 2 −4 2 | 2.9419 | 30.36 | 2 | 207.3 | 5.1 | 101.7 | 27.1 |
| 0 4 0 | 2.9414 | 30.36 | 2 | 206.7 | 5.0 | 121.7 | 38.8 |
| 3 −2 2 | 2.8527 | 31.33 | 2 | 325.5 | 11.6 | 107.8 | 28.8 |
| 3 2 −2 | 2.8491 | 31.37 | 2 | 322.9 | 11.4 | 118.8 | 34.8 |
| 1 −4 4 | 2.8398 | 31.48 | 2 | 164.1 | 2.9 | 89.7 | 19.7 |
| 1 4 −4 | 2.8374 | 31.51 | 2 | 196.1 | 4.2 | 84.7 | 17.6 |
| 3 −1 2 | 2.8250 | 31.65 | 2 | 174.8 | 3.3 | 48.3 | 5.7 |
| 2 0 −4 | 2.8196 | 31.71 | 2 | 301.5 | 9.7 | 64.1 | 9.9 |
| 2 3 −4 | 2.8097 | 31.82 | 2 | 71.3 | 0.5 | 82.1 | 16.2 |
| 2 3 0 | 2.8039 | 31.89 | 2 | 328.7 | 11.4 | 71.8 | 12.3 |
| −1 3 2 | 2.7893 | 32.06 | 2 | 67.6 | 0.5 | 67.1 | 10.7 |
| 3 −3 0 | 2.7791 | 32.18 | 2 | 153.3 | 2.4 | 85.3 | 17.1 |
| 2 −4 0 | 2.7648 | 32.35 | 2 | 102.7 | 1.1 | 83.8 | 16.3 |
| 1 0 4 | 2.7301 | 32.78 | 2 | 76.1 | 0.6 | 71.4 | 11.6 |
| 0 3 2 | 2.7244 | 32.85 | 2 | 232.3 | 5.4 | 120.4 | 32.8 |
| 0 5 −2 | 2.6921 | 33.25 | 2 | 249.4 | 6.0 | 129.9 | 37.3 |
| 1 −5 2 | 2.6882 | 33.30 | 2 | 176.8 | 3.0 | 88.8 | 17.4 |
| −1 1 4 | 2.6774 | 33.44 | 2 | 115.3 | 1.3 | 53.3 | 6.2 |
| 1 4 0 | 2.6773 | 33.44 | 2 | 273.3 | 7.1 | 92.5 | 18.7 |
| 2 −3 4 | 2.6758 | 33.46 | 2 | 157.9 | 2.4 | 89.6 | 17.6 |
| 3 0 2 | 2.6520 | 33.77 | 2 | 225.6 | 4.8 | 70.1 | 10.6 |
| 3 2 0 | 2.6384 | 33.95 | 2 | 236.0 | 5.1 | 99.3 | 21.0 |
| 0 1 4 | 2.6203 | 34.19 | 2 | 45.3 | 0.2 | 68.8 | 9.9 |
| 0 5 −4 | 2.5775 | 34.78 | 2 | 188.3 | 3.1 | 81.3 | 13.5 |
| 2 2 2 | 2.5537 | 35.11 | 2 | 123.0 | 1.3 | 81.8 | 13.4 |
| −2 1 4 | 2.5451 | 35.24 | 2 | 181.7 | 2.8 | 74.7 | 11.1 |
| 3 3 −2 | 2.5373 | 35.35 | 2 | 186.6 | 2.9 | 78.6 | 12.2 |
| 2 4 −4 | 2.5330 | 35.41 | 2 | 211.5 | 3.8 | 67.8 | 9.0 |
| 3 2 −4 | 2.5166 | 35.65 | 2 | 225.8 | 4.2 | 64.8 | 8.2 |
| 2 −5 2 | 2.5015 | 35.87 | 2 | 191.6 | 3.0 | 105.0 | 21.2 |
| 3 −4 2 | 2.4894 | 36.05 | 2 | 210.3 | 3.6 | 77.0 | 11.3 |
| 1 3 2 | 2.4849 | 36.12 | 2 | 187.3 | 2.8 | 64.6 | 7.9 |
| 3 −4 0 | 2.4255 | 37.03 | 2 | 128.0 | 1.3 | 55.5 | 5.6 |
| 1 1 4 | 2.4054 | 37.35 | 2 | 142.7 | 1.5 | 58.4 | 6.1 |
| 4 1 −2 | 2.3850 | 37.69 | 2 | 268.2 | 5.3 | 81.1 | 11.6 |
| −4 1 2 | 2.3765 | 37.83 | 2 | 209.5 | 3.2 | 86.4 | 13.0 |
| 2 0 4 | 2.3635 | 38.04 | 2 | 270.3 | 5.3 | 69.0 | 8.2 |
| 0 5 0 | 2.3531 | 38.22 | 2 | 378.5 | 10.2 | 45.2 | 3.5 |
| 2 4 0 | 2.3283 | 38.64 | 2 | 166.5 | 1.9 | 63.9 | 6.9 |
| 0 3 −6 | 2.3130 | 38.91 | 2 | 162.5 | 1.8 | 90.1 | 13.5 |
| 0 4 −6 | 2.2625 | 39.81 | 2 | 314.7 | 6.4 | 39.5 | 2.5 |
| 3 −3 4 | 2.2617 | 39.82 | 2 | 245.8 | 3.9 | 102.5 | 16.7 |
| −2 2 4 | 2.2505 | 40.03 | 2 | 108.6 | 0.8 | 112.1 | 19.8 |
| 3 −2 4 | 2.2501 | 40.04 | 2 | 257.7 | 4.3 | 66.6 | 7.0 |
| 1 4 −6 | 2.2399 | 40.23 | 2 | 37.0 | 0.1 | 63.1 | 6.2 |
| −4 2 2 | 2.2396 | 40.23 | 2 | 216.5 | 3.0 | 66.9 | 7.0 |
| 2 5 −2 | 2.2346 | 40.33 | 2 | 232.3 | 3.4 | 107.5 | 18.0 |
| 1 −6 2 | 2.2336 | 40.35 | 2 | 212.5 | 2.9 | 68.4 | 7.3 |
| 3 4 −2 | 2.2254 | 40.50 | 2 | 175.5 | 1.9 | 60.0 | 5.6 |
| 4 −1 2 | 2.2238 | 40.53 | 2 | 158.9 | 1.6 | 64.6 | 6.4 |
| 3 −5 2 | 2.2234 | 40.54 | 2 | 223.5 | 3.1 | 83.7 | 10.8 |
| 0 6 −2 | 2.2173 | 40.66 | 2 | 151.3 | 1.4 | 68.3 | 7.2 |
| 1 −6 4 | 2.2053 | 40.89 | 2 | 172.7 | 1.8 | 96.2 | 14.0 |
| 1 −3 6 | 2.1962 | 41.07 | 2 | 244.7 | 3.6 | 75.7 | 8.6 |
| 2 2 −6 | 2.1902 | 41.18 | 2 | 268.9 | 4.4 | 114.8 | 19.7 |
| 3 4 −4 | 2.1898 | 41.19 | 2 | 221.2 | 2.9 | 73.2 | 8.0 |
| 2 −6 2 | 2.1392 | 42.21 | 2 | 113.3 | 0.7 | 63.4 | 5.8 |
| 1 6 −4 | 2.1357 | 42.28 | 2 | 192.9 | 2.1 | 70.2 | 7.1 |
| 2 1 −6 | 2.1214 | 42.58 | 2 | 312.6 | 5.5 | 83.5 | 9.8 |
| 3 −5 0 | 2.1085 | 42.86 | 2 | 255.5 | 3.6 | 67.0 | 6.3 |
| 4 0 −4 | 2.1066 | 42.90 | 2 | 199.9 | 2.2 | 64.5 | 5.8 |
| 4 −4 2 | 2.0933 | 43.18 | 2 | 259.9 | 3.7 | 68.5 | 6.5 |
| −3 2 4 | 2.0852 | 43.36 | 2 | 157.5 | 1.3 | 73.7 | 7.4 |
| 1 −5 6 | 2.0763 | 43.55 | 2 | 229.0 | 2.8 | 108.8 | 16.1 |
| 1 −1 6 | 2.0391 | 44.39 | 2 | 254.2 | 3.3 | 102.8 | 13.9 |
| 2 0 −6 | 1.9984 | 45.34 | 2 | 120.0 | 0.7 | 71.7 | 6.5 |
| 2 −4 6 | 1.9979 | 45.36 | 2 | 211.9 | 2.2 | 74.6 | 7.0 |
| 0 3 4 | 1.9626 | 46.22 | 2 | 207.0 | 2.0 | 67.6 | 5.6 |
| −5 1 2 | 1.9548 | 46.41 | 2 | 165.3 | 1.3 | 73.3 | 6.5 |
| 5 2 −2 | 1.8521 | 49.15 | 2 | 207.2 | 1.7 | 72.5 | 5.8 |
| 1 3 4 | 1.8459 | 49.33 | 2 | 228.2 | 2.1 | 81.5 | 7.3 |
| 0 1 6 | 1.8330 | 49.70 | 2 | 227.5 | 2.0 | 87.7 | 8.3 |
| 2 6 −6 | 1.8320 | 49.73 | 2 | 275.4 | 3.0 | 85.9 | 8.0 |
| 1 −7 6 | 1.7835 | 51.18 | 2 | 252.8 | 2.4 | 99.4 | 10.2 |
| 5 −4 2 | 1.7787 | 51.33 | 2 | 257.3 | 2.4 | 93.9 | 9.1 |
| 5 0 2 | 1.7575 | 51.99 | 2 | 223.6 | 1.8 | 91.8 | 8.5 |
| 2 7 −4 | 1.7404 | 52.54 | 2 | 193.5 | 1.3 | 90.4 | 8.1 |
| 1 3 −8 | 1.7359 | 52.69 | 2 | 290.1 | 2.9 | 82.2 | 6.6 |
| 3 −7 4 | 1.7358 | 52.69 | 2 | 249.1 | 2.1 | 78.3 | 6.0 |
| 4 4 −6 | 1.7216 | 53.16 | 2 | 298.3 | 3.0 | 96.1 | 9.0 |
| 4 4 0 | 1.7214 | 53.17 | 2 | 232.8 | 1.8 | 87.5 | 7.4 |
| 2 −7 6 | 1.7089 | 53.58 | 2 | 181.5 | 1.1 | 99.2 | 9.4 |
| 4 −6 4 | 1.7077 | 53.63 | 2 | 173.4 | 1.0 | 88.6 | 7.5 |
| 1 2 −8 | 1.6939 | 54.10 | 2 | 243.9 | 1.9 | 90.4 | 7.7 |
| 1 −4 8 | 1.6760 | 54.72 | 2 | 139.5 | 0.6 | 82.4 | 6.3 |
| −4 1 6 | 1.6383 | 56.09 | 2 | 235.8 | 1.7 | 96.4 | 8.3 |
| 6 0 0 | 1.6253 | 56.58 | 2 | 218.9 | 1.4 | 80.8 | 5.7 |
| 4 1 4 | 1.6211 | 56.74 | 2 | 199.9 | 1.2 | 83.3 | 6.1 |
| 3 −7 6 | 1.5983 | 57.63 | 2 | 185.0 | 1.0 | 84.0 | 6.0 |
| 3 2 −8 | 1.5955 | 57.74 | 2 | 228.4 | 1.5 | 94.3 | 7.6 |
| 1 6 2 | 1.5633 | 59.04 | 2 | 180.0 | 0.9 | 87.6 | 6.3 |
| 3 −8 2 | 1.5585 | 59.24 | 2 | 137.5 | 0.5 | 88.6 | 6.4 |
| 0 9 −6 | 1.4837 | 62.56 | 2 | 217.7 | 1.1 | 98.8 | 7.3 |

### Limits

As a test, six supercells were drawn from the harmonic phonons' own distribution of displacements, with zero-point motion. This is the rms force that the harmonic constants miss in them, as a share of the whole, at the first of 100, 300 and 600 K where it passes 40%. The test's supercell is smaller than the phonons', and has harmonic constants of its own. A large share need not shift an element's mean frequency much.

| T (K) | All atoms of S2 | N | O | K | Se | Br |
| --- | --- | --- | --- | --- | --- | --- |
| 100 | 98% | 101% | 24% | 35% | 23% | 27% |

Texture, absorption, anomalous scattering and diffuse scattering are left out. The peaks' angles have no error bar, since the learned potential's relaxed structure is too far from DFT's for their lines to be compared. No thermal expansion could be calculated for S2, so its cell is the static one, and a warm sample's lines would shift. For these phonons DFT's structure of S2 was relaxed afresh in the learned potential, which changed it by 0.8% in volume and up to 0.35 Å in an atom's place. Only the thermal motion and expansion come from the result, which can differ from the search's structure too. With the force constants interpolated between the supercell's own wave vectors, S2 has imaginary modes down to 0.21i THz, which are left out of any sum that meets them. At q = (1/2, 1/2, 0) in the conventional cell's reciprocal axes, interpolation gives 0.21i THz, and a supercell that holds that wave vector gives 0.11i THz. So the potential has a weak instability there, and values that hang on the lowest modes are unsure. In S2 98% of the rms force at 100 K isn't harmonic, so its values at that temperature and above are rough. No separate long-range electric term is added to the phonons, so the splitting of longitudinal from transverse optical modes is missing at Γ and rough near it.

## Local structure and the atoms' vibrations of polymorph S2

The phonons here are calculated in the learned interatomic potential that was used for the structure search.

Total scattering and X-ray absorption fine structure see distances between atoms, blurred by vibration. Neighbours tend to move together, so the blur is less than their separate motions would give. For two atoms joined by the unit vector d, the mean square relative displacement is σ² = d·U₁·d + d·U₂·d − 2⟨(d·u₁)(d·u₂)⟩, where U is an atom's own mean square displacement and the last term is summed over all the phonons with their phases.

### Polymorph S2

The phonons are the learned potential's, from a supercell of 1536 atoms and a mesh of 8×6×6 wave vectors. Distances are those of its static structure, with no thermal expansion.

#### Near contacts

Each row is a set of contacts that symmetry makes equal, in the first shell of its two elements. Two elements are listed if their shortest distance is within 1.25 times the larger of their nearest-neighbour distances. A shell ends at the widest gap in their distances that begins within 1.35 times the shortest. σ² is in Å². The last column is the share of the two atoms' separate motion at 300 K that their moving together removes.

| Pair | Length (Å) | In the primitive cell | σ² at 20 K | σ² at 100 K | σ² at 200 K | σ² at 300 K | σ² at 450 K | σ² at 600 K | Correlation |
| --- | --- | --- | --- | --- | --- | --- | --- | --- | --- |
| N–N | 1.097 | 1 | 0.0010 | 0.0010 | 0.0010 | 0.0010 | 0.0010 | 0.0010 | 100% |
| N–N | 1.097 | 1 | 0.0010 | 0.0010 | 0.0010 | 0.0010 | 0.0010 | 0.0010 | 100% |
| N–N | 1.098 | 1 | 0.0010 | 0.0010 | 0.0010 | 0.0010 | 0.0010 | 0.0010 | 100% |
| N–N | 1.098 | 1 | 0.0010 | 0.0010 | 0.0010 | 0.0010 | 0.0010 | 0.0010 | 100% |
| N–N | 1.098 | 1 | 0.0010 | 0.0010 | 0.0010 | 0.0010 | 0.0010 | 0.0010 | 99% |
| N–N | 1.098 | 1 | 0.0010 | 0.0010 | 0.0010 | 0.0010 | 0.0010 | 0.0010 | 100% |
| N–N | 1.098 | 1 | 0.0010 | 0.0010 | 0.0010 | 0.0010 | 0.0010 | 0.0010 | 100% |
| N–N | 1.098 | 1 | 0.0010 | 0.0010 | 0.0010 | 0.0010 | 0.0010 | 0.0010 | 99% |
| K–N | 2.989 | 1 | 0.0106 | 0.0192 | 0.0343 | 0.0503 | 0.0746 | 0.0991 | 70% |
| K–N | 2.989 | 1 | 0.0106 | 0.0191 | 0.0342 | 0.0501 | 0.0744 | 0.0987 | 69% |
| K–N | 3.045 | 1 | 0.0124 | 0.0273 | 0.0507 | 0.0749 | 0.1116 | 0.1484 | 62% |
| K–N | 3.045 | 1 | 0.0124 | 0.0273 | 0.0508 | 0.0750 | 0.1117 | 0.1485 | 62% |
| K–O | 2.702 | 1 | 0.0066 | 0.0091 | 0.0147 | 0.0208 | 0.0303 | 0.0399 | 77% |
| K–O | 2.702 | 1 | 0.0066 | 0.0091 | 0.0146 | 0.0208 | 0.0302 | 0.0399 | 77% |
| K–O | 2.704 | 1 | 0.0065 | 0.0099 | 0.0162 | 0.0231 | 0.0337 | 0.0445 | 70% |
| K–O | 2.704 | 1 | 0.0065 | 0.0099 | 0.0162 | 0.0231 | 0.0338 | 0.0446 | 70% |
| K–O | 2.770 | 1 | 0.0076 | 0.0115 | 0.0193 | 0.0277 | 0.0406 | 0.0537 | 65% |
| K–O | 2.770 | 1 | 0.0076 | 0.0115 | 0.0193 | 0.0278 | 0.0408 | 0.0539 | 65% |
| K–O | 2.781 | 1 | 0.0078 | 0.0107 | 0.0171 | 0.0242 | 0.0354 | 0.0467 | 70% |
| K–O | 2.781 | 1 | 0.0078 | 0.0107 | 0.0171 | 0.0242 | 0.0354 | 0.0467 | 70% |
| K–O | 2.827 | 1 | 0.0087 | 0.0137 | 0.0231 | 0.0333 | 0.0490 | 0.0649 | 66% |
| K–O | 2.827 | 1 | 0.0087 | 0.0137 | 0.0231 | 0.0333 | 0.0490 | 0.0649 | 66% |
| K–O | 2.847 | 1 | 0.0070 | 0.0118 | 0.0200 | 0.0288 | 0.0424 | 0.0561 | 58% |
| K–O | 2.847 | 1 | 0.0070 | 0.0118 | 0.0201 | 0.0289 | 0.0424 | 0.0561 | 58% |
| K–O | 2.864 | 1 | 0.0089 | 0.0134 | 0.0225 | 0.0323 | 0.0475 | 0.0629 | 63% |
| K–O | 2.864 | 1 | 0.0089 | 0.0134 | 0.0225 | 0.0323 | 0.0475 | 0.0629 | 63% |
| Se–O | 1.606 | 1 | 0.0013 | 0.0013 | 0.0013 | 0.0014 | 0.0015 | 0.0016 | 98% |
| Se–O | 1.606 | 1 | 0.0013 | 0.0013 | 0.0013 | 0.0014 | 0.0015 | 0.0016 | 98% |
| Se–O | 1.622 | 1 | 0.0014 | 0.0014 | 0.0014 | 0.0014 | 0.0016 | 0.0018 | 98% |
| Se–O | 1.622 | 1 | 0.0014 | 0.0014 | 0.0014 | 0.0014 | 0.0016 | 0.0018 | 98% |
| Se–O | 1.631 | 1 | 0.0014 | 0.0014 | 0.0014 | 0.0015 | 0.0016 | 0.0018 | 98% |
| Se–O | 1.631 | 1 | 0.0014 | 0.0014 | 0.0014 | 0.0015 | 0.0016 | 0.0018 | 98% |
| Se–O | 1.642 | 1 | 0.0015 | 0.0015 | 0.0015 | 0.0015 | 0.0017 | 0.0019 | 98% |
| Se–O | 1.642 | 1 | 0.0015 | 0.0015 | 0.0015 | 0.0015 | 0.0017 | 0.0019 | 98% |
| Se–O | 1.725 | 1 | 0.0019 | 0.0019 | 0.0020 | 0.0021 | 0.0025 | 0.0030 | 97% |
| Se–O | 1.725 | 1 | 0.0019 | 0.0019 | 0.0020 | 0.0021 | 0.0025 | 0.0030 | 97% |
| Se–O | 1.794 | 1 | 0.0022 | 0.0022 | 0.0023 | 0.0026 | 0.0032 | 0.0040 | 99% |
| Se–O | 1.794 | 1 | 0.0022 | 0.0022 | 0.0023 | 0.0026 | 0.0032 | 0.0040 | 99% |
| Se–O | 1.831 | 1 | 0.0024 | 0.0024 | 0.0027 | 0.0031 | 0.0039 | 0.0048 | 98% |
| Se–O | 1.831 | 1 | 0.0024 | 0.0024 | 0.0027 | 0.0031 | 0.0039 | 0.0048 | 98% |
| Se–O | 1.966 | 1 | 0.0032 | 0.0034 | 0.0042 | 0.0052 | 0.0071 | 0.0091 | 94% |
| Se–O | 1.966 | 1 | 0.0032 | 0.0034 | 0.0042 | 0.0052 | 0.0071 | 0.0091 | 94% |
| K–Se | 3.349 | 1 | 0.0056 | 0.0096 | 0.0171 | 0.0251 | 0.0372 | 0.0494 | 76% |
| K–Se | 3.349 | 1 | 0.0056 | 0.0096 | 0.0171 | 0.0250 | 0.0371 | 0.0492 | 76% |
| K–Se | 3.353 | 1 | 0.0055 | 0.0092 | 0.0163 | 0.0238 | 0.0352 | 0.0467 | 75% |
| K–Se | 3.353 | 1 | 0.0055 | 0.0092 | 0.0163 | 0.0237 | 0.0352 | 0.0467 | 75% |
| K–Se | 3.383 | 1 | 0.0042 | 0.0060 | 0.0100 | 0.0143 | 0.0211 | 0.0279 | 79% |
| K–Se | 3.383 | 1 | 0.0042 | 0.0060 | 0.0099 | 0.0143 | 0.0210 | 0.0279 | 79% |
| K–Se | 3.551 | 1 | 0.0084 | 0.0194 | 0.0367 | 0.0544 | 0.0811 | 0.1079 | 69% |
| K–Se | 3.551 | 1 | 0.0084 | 0.0194 | 0.0366 | 0.0542 | 0.0809 | 0.1077 | 69% |
| K–Se | 3.712 | 1 | 0.0050 | 0.0081 | 0.0141 | 0.0205 | 0.0303 | 0.0402 | 72% |
| K–Se | 3.713 | 1 | 0.0050 | 0.0081 | 0.0141 | 0.0205 | 0.0303 | 0.0402 | 72% |
| K–Se | 3.772 | 1 | 0.0090 | 0.0237 | 0.0453 | 0.0673 | 0.1005 | 0.1339 | 39% |
| K–Se | 3.773 | 1 | 0.0090 | 0.0237 | 0.0452 | 0.0672 | 0.1003 | 0.1336 | 39% |
| K–Se | 3.889 | 1 | 0.0105 | 0.0319 | 0.0616 | 0.0918 | 0.1373 | 0.1828 | 25% |
| K–Se | 3.890 | 1 | 0.0105 | 0.0320 | 0.0618 | 0.0921 | 0.1378 | 0.1835 | 24% |
| K–Se | 3.905 | 1 | 0.0094 | 0.0237 | 0.0451 | 0.0670 | 0.1001 | 0.1333 | 50% |
| K–Se | 3.905 | 1 | 0.0094 | 0.0236 | 0.0450 | 0.0669 | 0.0999 | 0.1330 | 50% |
| K–Se | 3.967 | 1 | 0.0051 | 0.0095 | 0.0169 | 0.0247 | 0.0367 | 0.0487 | 63% |
| K–Se | 3.967 | 1 | 0.0051 | 0.0094 | 0.0169 | 0.0247 | 0.0366 | 0.0486 | 63% |
| K–Se | 3.971 | 1 | 0.0052 | 0.0084 | 0.0147 | 0.0215 | 0.0318 | 0.0422 | 73% |
| K–Se | 3.971 | 1 | 0.0052 | 0.0084 | 0.0147 | 0.0215 | 0.0318 | 0.0422 | 73% |
| K–Se | 3.999 | 1 | 0.0057 | 0.0103 | 0.0186 | 0.0273 | 0.0405 | 0.0538 | 63% |
| K–Se | 3.999 | 1 | 0.0057 | 0.0103 | 0.0186 | 0.0273 | 0.0406 | 0.0539 | 63% |
| K–Se | 4.124 | 1 | 0.0061 | 0.0127 | 0.0234 | 0.0345 | 0.0513 | 0.0682 | 51% |
| K–Se | 4.125 | 1 | 0.0061 | 0.0128 | 0.0234 | 0.0345 | 0.0513 | 0.0683 | 51% |
| K–Se | 4.194 | 1 | 0.0098 | 0.0273 | 0.0525 | 0.0781 | 0.1167 | 0.1554 | 30% |
| K–Se | 4.194 | 1 | 0.0098 | 0.0272 | 0.0523 | 0.0778 | 0.1162 | 0.1548 | 31% |
| K–Se | 4.282 | 1 | 0.0068 | 0.0153 | 0.0285 | 0.0422 | 0.0628 | 0.0836 | 52% |
| K–Se | 4.282 | 1 | 0.0068 | 0.0153 | 0.0285 | 0.0422 | 0.0629 | 0.0837 | 52% |
| K–Se | 4.456 | 1 | 0.0144 | 0.0461 | 0.0900 | 0.1344 | 0.2012 | 0.2680 | 23% |
| K–Se | 4.456 | 1 | 0.0144 | 0.0462 | 0.0902 | 0.1346 | 0.2015 | 0.2685 | 23% |
| K–Se | 4.468 | 1 | 0.0084 | 0.0219 | 0.0417 | 0.0620 | 0.0925 | 0.1232 | 57% |
| K–Se | 4.468 | 1 | 0.0084 | 0.0219 | 0.0416 | 0.0618 | 0.0923 | 0.1229 | 57% |
| K–Se | 4.510 | 1 | 0.0108 | 0.0312 | 0.0601 | 0.0895 | 0.1338 | 0.1783 | 17% |
| K–Se | 4.510 | 1 | 0.0108 | 0.0310 | 0.0598 | 0.0891 | 0.1333 | 0.1775 | 17% |
| K–Br | 3.152 | 1 | 0.0048 | 0.0071 | 0.0121 | 0.0175 | 0.0258 | 0.0342 | 76% |
| K–Br | 3.152 | 1 | 0.0048 | 0.0071 | 0.0121 | 0.0175 | 0.0258 | 0.0342 | 76% |
| K–Br | 3.452 | 1 | 0.0086 | 0.0188 | 0.0353 | 0.0523 | 0.0780 | 0.1038 | 70% |
| K–Br | 3.452 | 1 | 0.0086 | 0.0187 | 0.0352 | 0.0522 | 0.0779 | 0.1036 | 70% |
| K–Br | 3.514 | 1 | 0.0106 | 0.0314 | 0.0607 | 0.0904 | 0.1352 | 0.1800 | 33% |
| K–Br | 3.515 | 1 | 0.0106 | 0.0316 | 0.0610 | 0.0909 | 0.1359 | 0.1810 | 32% |
| K–Br | 3.574 | 1 | 0.0123 | 0.0380 | 0.0738 | 0.1101 | 0.1647 | 0.2194 | 24% |
| K–Br | 3.574 | 1 | 0.0123 | 0.0381 | 0.0739 | 0.1103 | 0.1650 | 0.2198 | 24% |
| Se–Br | 2.367 | 1 | 0.0016 | 0.0017 | 0.0023 | 0.0030 | 0.0043 | 0.0055 | 95% |
| Se–Br | 2.367 | 1 | 0.0016 | 0.0017 | 0.0023 | 0.0030 | 0.0043 | 0.0055 | 95% |
| Se–Br | 2.375 | 1 | 0.0017 | 0.0019 | 0.0026 | 0.0035 | 0.0049 | 0.0064 | 96% |
| Se–Br | 2.375 | 1 | 0.0017 | 0.0019 | 0.0026 | 0.0035 | 0.0049 | 0.0064 | 96% |
| Se–Br | 2.380 | 1 | 0.0017 | 0.0018 | 0.0025 | 0.0033 | 0.0047 | 0.0062 | 98% |
| Se–Br | 2.380 | 1 | 0.0017 | 0.0018 | 0.0025 | 0.0033 | 0.0047 | 0.0062 | 98% |
| Se–Br | 2.382 | 1 | 0.0017 | 0.0019 | 0.0025 | 0.0034 | 0.0048 | 0.0063 | 98% |
| Se–Br | 2.382 | 1 | 0.0017 | 0.0019 | 0.0025 | 0.0034 | 0.0048 | 0.0063 | 98% |
| Se–Br | 2.444 | 1 | 0.0021 | 0.0026 | 0.0039 | 0.0054 | 0.0079 | 0.0103 | 97% |
| Se–Br | 2.444 | 1 | 0.0021 | 0.0026 | 0.0039 | 0.0054 | 0.0079 | 0.0103 | 97% |

Where a shell is narrow, a measurement sees its thermal σ² and the static variance of its lengths added together. By kind, and split at any gap of over 0.2 Å, these are:

| Pair | Contacts in the primitive cell | Mean length (Å) | Static variance (Å²) | Thermal σ² at 20 K (Å²) | At 300 K | Range of lengths (Å) | Range of σ² at 300 K |
| --- | --- | --- | --- | --- | --- | --- | --- |
| N–N | 8 | 1.098 | 0.0000 | 0.0010 | 0.0010 | 1.097 to 1.098 | 0.0010 to 0.0010 |
| K–N | 4 | 3.017 | 0.0008 | 0.0115 | 0.0626 | 2.989 to 3.045 | 0.0501 to 0.0750 |
| K–O | 14 | 2.785 | 0.0036 | 0.0076 | 0.0272 | 2.702 to 2.864 | 0.0208 to 0.0333 |
| Se–O | 16 | 1.727 | 0.0143 | 0.0019 | 0.0024 | 1.606 to 1.966 | 0.0014 to 0.0052 |
| K–Se | 34 | 3.935 | 0.1370 | 0.0076 | 0.0516 | 3.349 to 4.510 | 0.0143 to 0.1346 |
| K–Br from 3.15 Å | 2 | 3.152 | 0.0000 | 0.0048 | 0.0175 | 3.152 to 3.152 | 0.0175 to 0.0175 |
| K–Br from 3.45 Å | 6 | 3.513 | 0.0025 | 0.0105 | 0.0844 | 3.452 to 3.574 | 0.0522 to 0.1103 |
| Se–Br | 10 | 2.390 | 0.0008 | 0.0018 | 0.0037 | 2.367 to 2.444 | 0.0030 to 0.0054 |

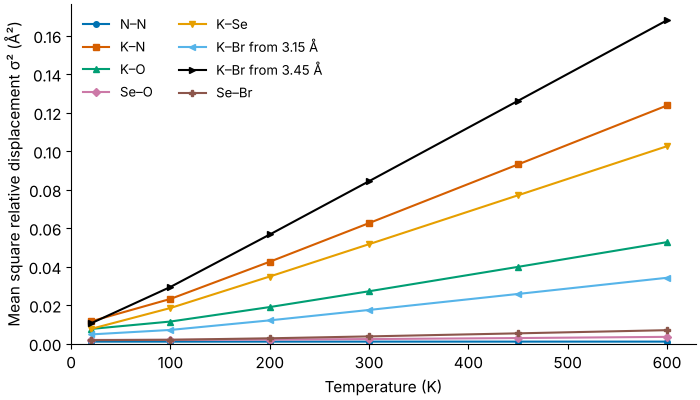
The mean σ² of each kind of near contact in S2. A stiff bond has a small value that rises slowly.

#### Pair distribution

Every pair within 13.5 Å adds a Gaussian of variance σ² at its distance. With ρᵢⱼ(r) the pairs of two elements per Å and per atom, each counted from both of its atoms, ρ the atoms per Å³ and w an element's weight, G(r) = Σ wᵢ·wⱼ·ρᵢⱼ(r)/(⟨w⟩²·r) − 4πr·ρ. Here ρ = 1/25.740. For X-rays w is taken as the atomic number, and for neutrons it is the natural element's scattering length in pymatgen's table. At 300 K, in 1/Å²:

| r (Å) | X-rays | neutrons |
| --- | --- | --- |
| 1.20 | −0.58 | −0.56 |
| 1.30 | −0.63 | −0.63 |
| 1.40 | −0.68 | −0.68 |
| 1.50 | −0.73 | −0.72 |
| 1.60 | −0.03 | 0.30 |
| 1.70 | −0.48 | −0.32 |
| 1.80 | −0.54 | −0.39 |
| 1.90 | −0.78 | −0.71 |
| 2.00 | −0.88 | −0.84 |
| 2.10 | −1.00 | −0.99 |
| 2.20 | −0.59 | −0.83 |
| 2.30 | 1.67 | 0.14 |
| 2.40 | 1.71 | 0.08 |
| 2.50 | −0.64 | −0.77 |
| 2.60 | −0.99 | −0.59 |
| 2.70 | −0.94 | −0.52 |
| 2.80 | −0.87 | −0.57 |
| 2.90 | −0.77 | −0.48 |
| 3.00 | −0.51 | −0.25 |
| 3.10 | −0.12 | 0.09 |
| 3.20 | 0.03 | 0.27 |
| 3.30 | 0.13 | 0.37 |
| 3.40 | 0.31 | 0.48 |
| 3.50 | 0.81 | 0.70 |
| 3.60 | 1.37 | 0.93 |
| 3.70 | 1.36 | 0.88 |
| 3.80 | 0.87 | 0.60 |
| 3.90 | 0.50 | 0.38 |
| 4.00 | 0.32 | 0.24 |
| 4.10 | 0.17 | 0.12 |
| 4.20 | 0.03 | 0.05 |
| 4.30 | −0.07 | 0.01 |
| 4.40 | −0.15 | −0.09 |
| 4.50 | −0.17 | −0.13 |
| 4.60 | −0.15 | −0.12 |
| 4.70 | −0.16 | −0.11 |
| 4.80 | −0.22 | −0.14 |
| 4.90 | −0.30 | −0.17 |
| 5.00 | −0.35 | −0.18 |
| 5.10 | −0.31 | −0.15 |
| 5.20 | −0.19 | −0.09 |
| 5.30 | −0.06 | −0.04 |
| 5.40 | −0.04 | −0.03 |
| 5.50 | −0.08 | −0.05 |
| 5.60 | −0.12 | −0.07 |
| 5.70 | −0.14 | −0.07 |
| 5.80 | −0.16 | −0.07 |
| 5.90 | −0.19 | −0.06 |
| 6.00 | −0.23 | −0.07 |
| 6.10 | −0.30 | −0.09 |
| 6.20 | −0.35 | −0.10 |
| 6.30 | −0.37 | −0.08 |
| 6.40 | −0.31 | −0.02 |
| 6.50 | −0.14 | 0.09 |
| 6.60 | 0.12 | 0.23 |
| 6.70 | 0.42 | 0.38 |
| 6.80 | 0.67 | 0.48 |
| 6.90 | 0.81 | 0.50 |
| 7.00 | 0.81 | 0.46 |
| 7.10 | 0.70 | 0.36 |
| 7.20 | 0.55 | 0.23 |
| 7.30 | 0.41 | 0.12 |
| 7.40 | 0.29 | 0.03 |
| 7.50 | 0.19 | −0.04 |
| 7.60 | 0.10 | −0.09 |
| 7.70 | 0.02 | −0.15 |
| 7.80 | −0.07 | −0.21 |
| 7.90 | −0.17 | −0.26 |
| 8.00 | −0.27 | −0.29 |

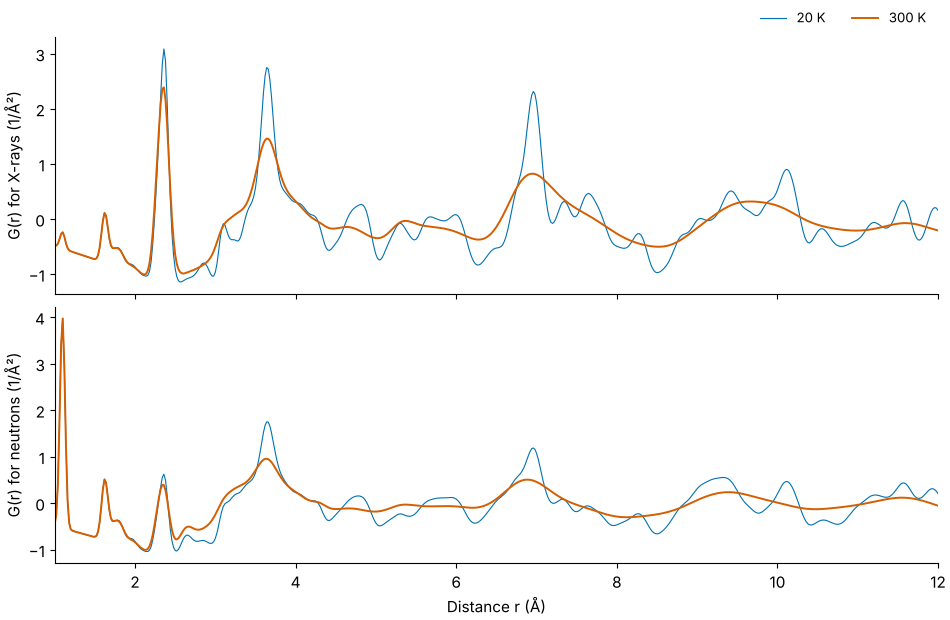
The reduced pair distribution function of S2 at 20 and 300 K, weighted for X-rays and for neutrons. The peaks' widths come from harmonic vibration alone, with no instrument's blur.

#### Kinetic energies and isotopes

An atom's kinetic energy K is half of its share of every mode's energy, and its mean force constant is its mass times its mean square angular frequency. K exceeds the classical 3kT/2 by an amount that, when hot, goes as the force constant over the mass, so among one element's sites the stiffest draws the heavy isotopes most. Modes too soft to count elsewhere are given their classical energy here. For a nominal isotope one unit heavier than the element's mean mass m, whether or not it has one, ln β = (K/kT − 3/2)/(m + 1), to first order in the mass. For the first site below at 300 K that is (69.327/25.852 − 1.5)/(14.01 + 1) = 78.74×10⁻³. Between two phases at equilibrium the difference of their 1000 ln β is the vibrational part of the fractionation, per thousand. In the heaviest elements the nucleus's size matters more.

| Element | Atoms | Nearest neighbour (Å) | K at 20 K (meV) | K at 300 K | K at 600 K | Force constant (N/m) | 1000 ln β at 300 K | At 600 K |
| --- | --- | --- | --- | --- | --- | --- | --- | --- |
| N | 1 | 1.098 | 42.617 | 69.327 | 101.686 | 771 | 78.74 | 31.10 |
| N | 1 | 1.097 | 44.770 | 69.768 | 101.970 | 780 | 79.88 | 31.47 |
| N | 1 | 1.097 | 43.096 | 69.452 | 101.787 | 775 | 79.07 | 31.23 |
| N | 1 | 1.098 | 42.924 | 69.343 | 101.681 | 771 | 78.78 | 31.09 |
| N | 1 | 1.098 | 42.887 | 69.365 | 101.712 | 772 | 78.84 | 31.13 |
| N | 1 | 1.098 | 42.981 | 69.377 | 101.733 | 773 | 78.87 | 31.16 |
| N | 1 | 1.098 | 43.006 | 69.431 | 101.773 | 775 | 79.01 | 31.21 |
| N | 1 | 1.098 | 43.574 | 69.538 | 101.828 | 776 | 79.29 | 31.28 |
| N | 1 | 1.098 | 42.618 | 69.327 | 101.686 | 771 | 78.74 | 31.10 |
| N | 1 | 1.097 | 44.767 | 69.768 | 101.970 | 780 | 79.88 | 31.46 |
| N | 1 | 1.097 | 43.097 | 69.452 | 101.787 | 775 | 79.06 | 31.23 |
| N | 1 | 1.098 | 42.923 | 69.343 | 101.681 | 771 | 78.78 | 31.09 |
| N | 1 | 1.098 | 42.887 | 69.365 | 101.712 | 772 | 78.84 | 31.13 |
| N | 1 | 1.098 | 42.979 | 69.376 | 101.732 | 773 | 78.87 | 31.16 |
| N | 1 | 1.098 | 43.005 | 69.431 | 101.773 | 775 | 79.01 | 31.21 |
| N | 1 | 1.098 | 43.578 | 69.539 | 101.828 | 776 | 79.29 | 31.28 |
| O | 1 | 1.631 | 37.678 | 55.151 | 87.051 | 257 | 37.26 | 10.80 |
| O | 1 | 1.642 | 37.796 | 54.761 | 86.737 | 247 | 36.37 | 10.45 |
| O | 1 | 1.606 | 39.162 | 56.358 | 87.935 | 283 | 40.00 | 11.81 |
| O | 1 | 1.725 | 37.420 | 52.756 | 85.213 | 201 | 31.81 | 8.71 |
| O | 1 | 1.622 | 38.670 | 55.839 | 87.510 | 270 | 38.82 | 11.33 |
| O | 1 | 1.794 | 38.619 | 53.244 | 85.422 | 206 | 32.92 | 8.95 |
| O | 1 | 1.631 | 37.677 | 55.151 | 87.051 | 257 | 37.26 | 10.80 |
| O | 1 | 1.642 | 37.796 | 54.761 | 86.737 | 247 | 36.37 | 10.45 |
| O | 1 | 1.606 | 39.162 | 56.358 | 87.935 | 283 | 40.00 | 11.81 |
| O | 1 | 1.725 | 37.421 | 52.757 | 85.213 | 201 | 31.81 | 8.71 |
| O | 1 | 1.622 | 38.670 | 55.839 | 87.510 | 270 | 38.82 | 11.33 |
| O | 1 | 1.794 | 38.618 | 53.243 | 85.421 | 206 | 32.92 | 8.95 |
| K | 1 | 2.702 | 10.431 | 39.821 | 78.081 | 33 | 1.01 | 0.25 |
| K | 1 | 2.704 | 10.539 | 39.892 | 78.117 | 35 | 1.07 | 0.27 |
| K | 1 | 2.702 | 10.430 | 39.821 | 78.081 | 33 | 1.01 | 0.25 |
| K | 1 | 2.704 | 10.540 | 39.892 | 78.117 | 35 | 1.07 | 0.27 |
| Se | 1 | 2.298 | 13.052 | 40.801 | 78.584 | 130 | 0.98 | 0.25 |
| Se | 1 | 2.326 | 12.680 | 40.596 | 78.478 | 116 | 0.88 | 0.22 |
| Se | 1 | 1.631 | 20.966 | 46.232 | 81.802 | 562 | 3.61 | 1.03 |
| Se | 1 | 1.606 | 19.831 | 44.949 | 81.022 | 457 | 2.99 | 0.84 |
| Se | 1 | 1.622 | 22.374 | 46.222 | 81.706 | 544 | 3.60 | 1.00 |
| Se | 1 | 2.328 | 12.532 | 40.750 | 78.559 | 126 | 0.95 | 0.24 |
| Se | 1 | 2.326 | 13.362 | 40.920 | 78.646 | 137 | 1.04 | 0.26 |
| Se | 1 | 2.299 | 13.177 | 40.875 | 78.623 | 134 | 1.01 | 0.26 |
| Se | 1 | 2.256 | 13.640 | 41.067 | 78.723 | 147 | 1.11 | 0.28 |
| Se | 1 | 2.256 | 13.325 | 40.940 | 78.657 | 139 | 1.05 | 0.27 |
| Se | 1 | 2.299 | 13.048 | 40.800 | 78.584 | 129 | 0.98 | 0.25 |
| Se | 1 | 2.326 | 12.680 | 40.596 | 78.478 | 116 | 0.88 | 0.22 |
| Se | 1 | 1.631 | 20.966 | 46.232 | 81.802 | 562 | 3.61 | 1.03 |
| Se | 1 | 1.606 | 19.831 | 44.949 | 81.022 | 457 | 2.98 | 0.84 |
| Se | 1 | 1.622 | 22.374 | 46.222 | 81.706 | 544 | 3.60 | 1.00 |
| Se | 1 | 2.328 | 12.532 | 40.750 | 78.559 | 126 | 0.95 | 0.24 |
| Se | 1 | 2.326 | 13.361 | 40.920 | 78.646 | 137 | 1.04 | 0.26 |
| Se | 1 | 2.298 | 13.178 | 40.875 | 78.623 | 134 | 1.01 | 0.26 |
| Se | 1 | 2.256 | 13.639 | 41.067 | 78.723 | 147 | 1.11 | 0.28 |
| Se | 1 | 2.256 | 13.323 | 40.940 | 78.657 | 139 | 1.05 | 0.27 |
| Br | 1 | 2.382 | 8.447 | 39.767 | 78.058 | 64 | 0.47 | 0.12 |
| Br | 1 | 2.444 | 8.371 | 39.643 | 77.993 | 56 | 0.41 | 0.10 |
| Br | 1 | 2.367 | 8.651 | 39.839 | 78.095 | 69 | 0.51 | 0.13 |
| Br | 1 | 2.380 | 8.410 | 39.816 | 78.084 | 67 | 0.50 | 0.13 |
| Br | 1 | 2.375 | 9.063 | 39.875 | 78.113 | 71 | 0.52 | 0.13 |
| Br | 1 | 2.874 | 7.625 | 39.343 | 77.840 | 36 | 0.27 | 0.07 |
| Br | 1 | 2.382 | 8.448 | 39.768 | 78.058 | 64 | 0.47 | 0.12 |
| Br | 1 | 2.444 | 8.372 | 39.643 | 77.993 | 56 | 0.41 | 0.10 |
| Br | 1 | 2.367 | 8.651 | 39.839 | 78.095 | 69 | 0.51 | 0.13 |
| Br | 1 | 2.380 | 8.409 | 39.816 | 78.084 | 67 | 0.50 | 0.13 |
| Br | 1 | 2.375 | 9.062 | 39.876 | 78.113 | 71 | 0.52 | 0.13 |
| Br | 1 | 2.874 | 7.630 | 39.344 | 77.840 | 36 | 0.27 | 0.07 |

### Limits

As a test, six supercells were drawn from the harmonic phonons' own distribution of displacements, with zero-point motion. This is the rms force that the harmonic constants miss in them, as a share of the whole, at the first of 100, 300 and 600 K where it passes 40%. The test's supercell is smaller than the phonons', and has harmonic constants of its own. A large share need not shift an element's mean frequency much.

| T (K) | All atoms of S2 | N | O | K | Se | Br |
| --- | --- | --- | --- | --- | --- | --- |
| 100 | 98% | 101% | 24% | 35% | 23% | 27% |

The motion is harmonic, so the peaks are symmetric. These values have no error bar of their own. For these phonons DFT's structure of S2 was relaxed afresh in the learned potential, which changed it by 0.8% in volume and up to 0.35 Å in an atom's place. The phonons are those of the result, which can differ from the search's structure too. With the force constants interpolated between the supercell's own wave vectors, S2 has imaginary modes down to 0.21i THz, which are left out of any sum that meets them. At q = (1/2, 1/2, 0) in the conventional cell's reciprocal axes, interpolation gives 0.21i THz, and a supercell that holds that wave vector gives 0.11i THz. So the potential has a weak instability there, and values that hang on the lowest modes are unsure. In S2 98% of the rms force at 100 K isn't harmonic, so its values at that temperature and above are rough. No separate long-range electric term is added to the phonons, so the splitting of longitudinal from transverse optical modes is missing at Γ and rough near it.
